# Simulated properties of Cs6KTlZn6Au4Cl24, polymorph S7

The nominal charges in Cs6KTlZn6Au4Cl24 are Cs +1, K +1, Tl +1, Zn +2, Au +1 and Cl -1. A structure search gave the polymorphs and their orderings their names. “The learned potential” is the interatomic potential of that search. These logs supplement a report on the compound, whose other calculations supply the inputs that aren't derived here.

S7, an ordered state, as relaxed in r²SCAN+rVV10 with no U, in fractional coordinates:
P1; a 9.537, b 9.650, c 14.151, α 82.8, β 77.1, γ 89.0
Cs 0.730 0.013 0.685
Cs 0.183 0.969 0.295
Cs 0.104 0.360 0.136
Cs 0.970 0.469 0.607
Cs 0.433 0.410 0.367
Cs 0.046 0.847 0.947
K 0.431 0.534 0.740
Tl 0.778 0.250 0.992
Zn 0.493 0.862 0.021
Zn 0.835 0.251 0.402
Zn 0.199 0.148 0.689
Zn 0.623 0.896 0.423
Zn 0.370 0.186 0.887
Zn 0.253 0.805 0.584
Au 0.768 0.596 0.900
Au 0.725 0.903 0.169
Au 0.462 0.507 0.026
Au 0.900 0.690 0.271
Cl 0.723 0.653 0.748
Cl 0.234 0.695 0.458
Cl 0.146 0.694 0.730
Cl 0.978 0.162 0.782
Cl 0.831 0.556 0.048
Cl 0.513 0.779 0.176
Cl 0.398 0.707 0.938
Cl 0.701 0.946 0.931
Cl 0.200 0.347 0.895
Cl 0.588 0.281 0.832
Cl 0.482 0.309 0.127
Cl 0.322 0.037 0.033
Cl 0.073 0.297 0.388
Cl 0.691 0.315 0.536
Cl 0.769 0.331 0.266
Cl 0.125 0.695 0.172
Cl 0.495 0.046 0.350
Cl 0.929 0.038 0.142
Cl 0.835 0.998 0.433
Cl 0.685 0.674 0.386
Cl 0.497 0.825 0.584
Cl 0.344 0.025 0.780
Cl 0.161 0.024 0.565
Cl 0.306 0.348 0.616
Cs has 7 to 9 Cl at 3.30–4.08 Å (uncounted ones from 3.97); K has 7 Cl at 3.06–3.39 Å; Tl has 6 Cl at 3.12–3.35 Å; Zn has 4 Cl at 2.18–2.43 Å; Au has 2 Cl at 2.28–2.34 Å.
By those neighbours, the Cs polyhedra share corners, edges and faces with one another and form a three-dimensional network; no two K share an anion; no two Tl share an anion; the Zn polyhedra share corners with one another and form isolated groups; no two Au share an anion. All the bonds between cations and anions together form a three-dimensional network.

A calculation below may use another cell or other axes, or relax the structure again.

## Thermal expansion and heat capacity of polymorph S7

The phonons here are calculated in the learned interatomic potential that was used for the structure search.

A harmonic crystal doesn't expand. A real one does because its frequencies change with strain, so that straining it can lower the phonons' free energy at the cost of some elastic energy. Two routes are taken. The first expands to first order about the static structure, which gives every direction. The second finds the least of the free energy over several volumes, which also gives the bulk modulus against temperature, but it keeps the static shape of the cell at each volume. Neither includes the change of frequency that the phonons' own amplitudes bring.

### Polymorph S7

The structure (P1, 42 atoms) was taken from DFT and relaxed again in the learned potential, since phonons need a structure at rest in the forces that are used. Its volume went from 29.993 to 30.227 Å³ per atom, a change of 0.8%, and the furthest that an atom moved within the cell was 0.149 Å. The conventional cell is then a = 9.550, b = 9.687 and c = 14.160 Å, with α = 83.5°, β = 77.3° and γ = 89.2°.

The force constants come from moving each of the 42 atoms of the primitive cell by ±0.02 Å along three axes, in a supercell of 210 atoms whose shortest repeat is 18.7 Å. On a mesh of 8×8×6 wave vectors, which avoids Γ, the frequencies reach 10.62 THz and average 4.03 THz. The lowest is 0.07 THz, so none is imaginary.

The mesh's modes are spread as follows, per atom of the crystal. Each mode is divided among the elements by their shares of its kinetic energy.

| Frequency (THz) | All | Cl | K | Zn | Cs | Au | Tl |
| --- | --- | --- | --- | --- | --- | --- | --- |
| 0.00 to 0.35 | 0.0192 | 0.0051 | 0.0003 | 0.0022 | 0.0047 | 0.0047 | 0.0023 |
| 0.35 to 0.71 | 0.1293 | 0.0304 | 0.0014 | 0.0103 | 0.0320 | 0.0379 | 0.0174 |
| 0.71 to 1.06 | 0.2345 | 0.0539 | 0.0030 | 0.0167 | 0.0716 | 0.0681 | 0.0213 |
| 1.06 to 1.42 | 0.2521 | 0.0591 | 0.0042 | 0.0250 | 0.0882 | 0.0606 | 0.0150 |
| 1.42 to 1.77 | 0.2216 | 0.0526 | 0.0047 | 0.0283 | 0.0797 | 0.0480 | 0.0084 |
| 1.77 to 2.12 | 0.2049 | 0.0833 | 0.0049 | 0.0378 | 0.0608 | 0.0158 | 0.0023 |
| 2.12 to 2.48 | 0.1678 | 0.0834 | 0.0061 | 0.0376 | 0.0329 | 0.0070 | 0.0008 |
| 2.48 to 2.83 | 0.1967 | 0.1267 | 0.0057 | 0.0342 | 0.0238 | 0.0049 | 0.0015 |
| 2.83 to 3.19 | 0.1498 | 0.1054 | 0.0062 | 0.0226 | 0.0106 | 0.0040 | 0.0010 |
| 3.19 to 3.54 | 0.1559 | 0.1197 | 0.0034 | 0.0206 | 0.0071 | 0.0044 | 0.0007 |
| 3.54 to 3.89 | 0.1502 | 0.1181 | 0.0060 | 0.0178 | 0.0056 | 0.0023 | 0.0003 |
| 3.89 to 4.25 | 0.1765 | 0.1435 | 0.0073 | 0.0178 | 0.0054 | 0.0022 | 0.0003 |
| 4.25 to 4.60 | 0.1083 | 0.0922 | 0.0038 | 0.0064 | 0.0041 | 0.0016 | 0.0002 |
| 4.60 to 4.95 | 0.0238 | 0.0188 | 0.0027 | 0.0019 | 0.0004 | 0.0000 | 0.0000 |
| 4.95 to 5.31 | 0.0476 | 0.0332 | 0.0116 | 0.0011 | 0.0015 | 0.0002 | 0.0000 |
| 5.66 to 6.02 | 0.0238 | 0.0185 | 0.0000 | 0.0052 | 0.0001 | 0.0000 | 0.0000 |
| 6.72 to 7.08 | 0.0476 | 0.0360 | 0.0000 | 0.0116 | 0.0000 | 0.0000 | 0.0000 |
| 7.08 to 7.43 | 0.0347 | 0.0270 | 0.0000 | 0.0077 | 0.0000 | 0.0000 | 0.0000 |
| 7.43 to 7.79 | 0.0846 | 0.0643 | 0.0000 | 0.0199 | 0.0000 | 0.0003 | 0.0000 |
| 7.79 to 8.14 | 0.0461 | 0.0364 | 0.0000 | 0.0094 | 0.0000 | 0.0003 | 0.0000 |
| 8.14 to 8.49 | 0.0332 | 0.0269 | 0.0000 | 0.0061 | 0.0000 | 0.0001 | 0.0000 |
| 8.49 to 8.85 | 0.0871 | 0.0712 | 0.0000 | 0.0146 | 0.0000 | 0.0011 | 0.0000 |
| 8.85 to 9.20 | 0.0238 | 0.0209 | 0.0000 | 0.0029 | 0.0000 | 0.0000 | 0.0000 |
| 9.20 to 9.56 | 0.1171 | 0.0973 | 0.0000 | 0.0187 | 0.0000 | 0.0010 | 0.0000 |
| 9.56 to 9.91 | 0.0878 | 0.0640 | 0.0000 | 0.0234 | 0.0000 | 0.0004 | 0.0000 |
| 9.91 to 10.26 | 0.0888 | 0.0630 | 0.0000 | 0.0177 | 0.0000 | 0.0080 | 0.0000 |
| 10.26 to 10.62 | 0.0873 | 0.0634 | 0.0000 | 0.0113 | 0.0000 | 0.0125 | 0.0000 |

#### Heat capacity and entropy

With x = hν/kT, a mode adds k·x²eˣ/(eˣ − 1)² to the heat capacity, k[x/(eˣ − 1) − ln(1 − e⁻ˣ)] to the entropy, and hν/2 + kT ln(1 − e⁻ˣ) to the free energy. These are averaged over the mesh, and given per atom. The mean square frequency is 25.63 THz², which corresponds to a Debye temperature of (h/k)·√(5⟨ν²⟩/3) = 314 K.

| T (K) | Free energy (meV) | Energy (meV) | Entropy (k) | Cv (k) | Cv (J/(g K)) |
| --- | --- | --- | --- | --- | --- |
| 0 | 24.97 | 24.97 | 0.0000 | 0.0000 | 0.0000 |
| 30 | 24.37 | 26.01 | 0.6354 | 0.9456 | 0.1075 |
| 40 | 23.69 | 26.96 | 0.9497 | 1.2431 | 0.1413 |
| 50 | 22.74 | 28.14 | 1.2536 | 1.4799 | 0.1682 |
| 75 | 19.28 | 31.81 | 1.9391 | 1.8979 | 0.2158 |
| 100 | 14.45 | 36.22 | 2.5258 | 2.1781 | 0.2476 |
| 125 | 8.45 | 41.14 | 3.0343 | 2.3757 | 0.2701 |
| 150 | 1.42 | 46.41 | 3.4807 | 2.5166 | 0.2861 |
| 200 | −15.25 | 57.67 | 4.2313 | 2.6926 | 0.3061 |
| 250 | −34.84 | 69.51 | 4.8437 | 2.7905 | 0.3172 |
| 300 | −56.85 | 81.67 | 5.3580 | 2.8491 | 0.3239 |
| 350 | −80.91 | 94.03 | 5.8003 | 2.8866 | 0.3281 |
| 400 | −106.75 | 106.52 | 6.1875 | 2.9118 | 0.3310 |
| 450 | −134.17 | 119.11 | 6.5315 | 2.9295 | 0.3330 |
| 500 | −162.99 | 131.76 | 6.8409 | 2.9424 | 0.3345 |
| 600 | −224.33 | 157.20 | 7.3790 | 2.9595 | 0.3364 |
| 700 | −289.93 | 182.75 | 7.8360 | 2.9700 | 0.3376 |
| 800 | −359.21 | 208.37 | 8.2331 | 2.9769 | 0.3384 |
| 900 | −431.69 | 234.05 | 8.5840 | 2.9816 | 0.3389 |
| 1000 | −507.04 | 259.76 | 8.8983 | 2.9850 | 0.3393 |

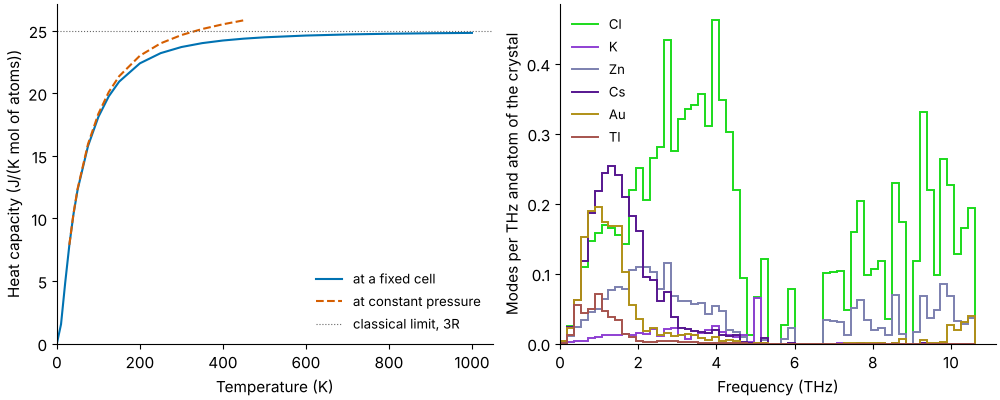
The lattice's heat capacity in S7 (left), and the density of the phonons from which it comes, divided among the elements by their shares of each mode's kinetic energy (right). The curve at constant pressure ends before the strain from warming passes 1.7% in the mean or 3% in one direction.

#### Stiffness

The cell was strained by ±0.6% in each of the six Voigt directions, with shears as engineering strains, and its atoms were relaxed each time. x, y and z are the Cartesian axes in which the conventional cell's unit vectors are a = (1.000, 0.000, 0.000), b = (0.015, 1.000, 0.000), c = (0.220, 0.111, 0.969). Stresses are in GPa, and positive in tension.

| Strain | xx | yy | zz | yz | xz | xy | Energy (meV/atom) | Largest shift (Å) |
| --- | --- | --- | --- | --- | --- | --- | --- | --- |
| +xx | 0.122 | 0.044 | 0.048 | 0.008 | −0.004 | 0.013 | 0.072 | 0.029 |
| −xx | −0.131 | −0.047 | −0.051 | −0.010 | 0.005 | −0.014 | 0.076 | 0.030 |
| +yy | 0.044 | 0.102 | 0.047 | 0.009 | 0.003 | 0.012 | 0.061 | 0.029 |
| −yy | −0.047 | −0.109 | −0.050 | −0.009 | −0.003 | −0.013 | 0.063 | 0.028 |
| +zz | 0.048 | 0.048 | 0.103 | 0.004 | −0.005 | −0.006 | 0.059 | 0.029 |
| −zz | −0.050 | −0.050 | −0.105 | −0.005 | 0.004 | 0.006 | 0.061 | 0.036 |
| +yz | 0.008 | 0.009 | 0.005 | 0.023 | −0.005 | 0.002 | 0.015 | 0.020 |
| −yz | −0.009 | −0.010 | −0.004 | −0.023 | 0.005 | −0.002 | 0.015 | 0.020 |
| +xz | −0.006 | 0.003 | −0.005 | −0.005 | 0.032 | 0.001 | 0.018 | 0.017 |
| −xz | 0.004 | −0.003 | 0.006 | 0.005 | −0.033 | −0.001 | 0.021 | 0.017 |
| +xy | 0.013 | 0.012 | −0.006 | 0.002 | 0.001 | 0.029 | 0.018 | 0.017 |
| −xy | −0.014 | −0.013 | 0.006 | −0.002 | −0.001 | −0.029 | 0.018 | 0.017 |

Each column of the stiffness is the difference between two such stresses over 0.012. So C₁₁ = (0.122 − (−0.131))/0.012 = 21.1 GPa. Making the matrix symmetric and giving it the relaxed structure's symmetry changes no entry by more than 0.1 GPa.

| C (GPa) | xx | yy | zz | yz | xz | xy |
| --- | --- | --- | --- | --- | --- | --- |
| xx | 21.1 | 7.6 | 8.3 | 1.5 | −0.8 | 2.3 |
| yy | 7.6 | 17.6 | 8.1 | 1.6 | 0.5 | 2.0 |
| zz | 8.3 | 8.1 | 17.3 | 0.7 | −0.8 | −1.0 |
| yz | 1.5 | 1.6 | 0.7 | 3.8 | −0.8 | 0.4 |
| xz | −0.8 | 0.5 | −0.8 | −0.8 | 5.5 | 0.2 |
| xy | 2.3 | 2.0 | −1.0 | 0.4 | 0.2 | 4.8 |

Its least eigenvalue is 3.3 GPa, so it resists every strain. Its inverse is the compliance S, and one over the sum of S's upper left nine entries is the static bulk modulus under even pressure, 10.9 GPa.

#### Grüneisen parameters

The force constants were calculated again in each of the twelve strained cells. A mode with eigenvector e and angular frequency ω then has γᵢ = −⟨e|∂D/∂εᵢ|e⟩/(2ω²) = −∂ln ω/∂εᵢ, where D is the dynamical matrix, and its volume parameter is the mean of γ along x, y and z. The optical modes at Γ are these. Modes within 0.005 THz share their mean. No separate long-range electric term is added to the phonons, so the splitting of longitudinal from transverse optical modes is missing at Γ and rough near it.

| Mode | THz | Mostly | γ xx | γ yy | γ zz | γ volume |
| --- | --- | --- | --- | --- | --- | --- |
| 4 | 0.53 | Tl 41% | 2.82 | 0.77 | 1.42 | 1.67 |
| 5 | 0.60 | Cs 33% | 2.09 | 4.10 | 2.33 | 2.84 |
| 6 | 0.65 | Au 29% | 0.83 | 1.77 | 1.69 | 1.43 |
| 7 | 0.70 | Cs 36% | −0.33 | 1.42 | 1.13 | 0.74 |
| 8 | 0.71 | Au 38% | 2.38 | 1.31 | 0.19 | 1.29 |
| 9 | 0.74 | Cs 47% | 1.52 | 2.12 | 1.39 | 1.67 |
| 10 | 0.79 | Cs 34% | 1.50 | 0.50 | 0.57 | 0.86 |
| 11 | 0.83 | Cs 32% | 0.64 | 1.96 | 0.62 | 1.07 |
| 12 | 0.89 | Au 34% | 2.06 | 2.48 | 2.52 | 2.35 |
| 13 | 0.93 | Tl 26% | 1.40 | 1.40 | 0.89 | 1.23 |
| 14 | 0.97 | Au 34% | 0.94 | 2.02 | 0.93 | 1.29 |
| 15 | 1.01 | Au 38% | 1.99 | 1.12 | 0.76 | 1.29 |
| 16 | 1.03 | Au 35% | 1.95 | 2.03 | 0.42 | 1.47 |
| 17 | 1.08 | Cl 27% | 1.21 | 1.49 | 0.95 | 1.22 |
| 18 | 1.13 | Cs 43% | 1.41 | 1.21 | 1.17 | 1.26 |
| 19 | 1.15 | Au 31% | 1.03 | 1.62 | 1.58 | 1.41 |
| 20 | 1.18 | Cs 47% | 1.66 | 1.68 | 0.51 | 1.28 |
| 21 | 1.21 | Cs 43% | 2.17 | 1.65 | 1.29 | 1.70 |
| 22 | 1.24 | Cs 36% | 0.81 | 1.93 | 1.41 | 1.39 |
| 23 | 1.28 | Cs 41% | 1.77 | 1.78 | 1.69 | 1.75 |
| 24 | 1.33 | Au 30% | 0.88 | 1.40 | 0.50 | 0.93 |
| 25 | 1.36 | Au 43% | 0.82 | 1.26 | 1.21 | 1.09 |
| 26 | 1.37 | Cs 39% | 1.57 | 1.09 | 2.29 | 1.65 |
| 27 | 1.42 | Cl 31% | 1.31 | 1.23 | 1.41 | 1.32 |
| 28 | 1.45 | Cs 43% | 2.04 | 1.93 | 1.40 | 1.79 |
| 29 | 1.48 | Cs 40% | 0.89 | 1.62 | 0.90 | 1.14 |
| 30 | 1.52 | Au 42% | 1.42 | 2.01 | 1.34 | 1.59 |
| 31 | 1.55 | Cs 40% | 1.45 | 1.55 | 1.60 | 1.53 |
| 32 | 1.56 | Au 30% | 2.14 | 1.85 | 1.07 | 1.69 |
| 33 | 1.60 | Cs 40% | 1.23 | 1.91 | 0.62 | 1.25 |
| 34 | 1.68 | Cs 41% | 1.13 | 2.10 | 1.03 | 1.42 |
| 35 | 1.71 | Cl 30% | 1.01 | 1.66 | 2.03 | 1.57 |
| 36 | 1.74 | Cs 58% | 1.39 | 1.20 | 1.08 | 1.22 |
| 37 | 1.78 | Cl 41% | 1.22 | 1.83 | 0.98 | 1.35 |
| 38 | 1.82 | Cs 31% | 1.14 | 1.45 | 1.35 | 1.31 |
| 39 | 1.90 | Cl 44% | 0.73 | 1.49 | 0.85 | 1.02 |
| 40 | 1.91 | Cl 46% | 1.62 | 1.99 | 2.18 | 1.93 |
| 41 | 1.92 | Cl 38% | 1.44 | 1.82 | 1.30 | 1.52 |
| 42 | 1.95 | Cs 47% | 1.14 | 1.37 | 1.48 | 1.33 |
| 43 | 2.04 | Cl 42% | 0.29 | 1.21 | 0.73 | 0.74 |
| 44 | 2.11 | Cl 53% | 0.55 | 1.21 | 1.83 | 1.20 |
| 45 | 2.12 | Cl 48% | 0.42 | 1.26 | 1.29 | 0.99 |
| 46 | 2.17 | Cl 54% | 1.34 | 1.70 | 1.12 | 1.38 |
| 47 | 2.25 | Cl 40% | 2.12 | 0.91 | 1.02 | 1.35 |
| 48 | 2.31 | Cl 40% | 1.55 | 1.04 | 1.10 | 1.23 |
| 49 | 2.36 | Cl 63% | 1.76 | 1.35 | 1.50 | 1.54 |
| 50 | 2.41 | Cl 45% | 1.76 | 1.37 | 1.42 | 1.52 |
| 51 | 2.44 | Cl 64% | 1.12 | 1.55 | 0.82 | 1.16 |
| 52 | 2.46 | Cl 43% | 1.25 | 1.57 | 0.92 | 1.24 |
| 53 | 2.53 | Cl 62% | 1.41 | 1.49 | 1.29 | 1.40 |
| 54 | 2.57 | Cl 60% | 1.13 | 1.55 | 1.24 | 1.31 |
| 55 | 2.58 | Cl 71% | 1.08 | 1.53 | 1.47 | 1.36 |
| 56 | 2.67 | Cl 65% | 0.70 | 0.86 | 0.63 | 0.73 |
| 57 | 2.71 | Cl 63% | 1.69 | 1.08 | 1.10 | 1.29 |
| 58 | 2.75 | Cl 72% | 0.91 | 1.21 | 1.20 | 1.11 |
| 59 | 2.77 | Cl 73% | 1.06 | 0.96 | 0.94 | 0.99 |
| 60 | 2.83 | Cl 63% | 1.49 | 1.11 | 1.38 | 1.33 |
| 61 | 2.86 | Cl 64% | 1.15 | 1.38 | 1.34 | 1.29 |
| 62 | 2.93 | Cl 65% | 1.31 | 1.35 | 1.46 | 1.37 |
| 63 | 2.95 | Cl 64% | 1.13 | 0.97 | 0.91 | 1.00 |
| 64 | 3.03 | Cl 78% | 0.60 | 1.76 | 1.97 | 1.44 |
| 65 | 3.15 | Cl 72% | 1.18 | 1.10 | 1.29 | 1.19 |
| 66 | 3.18 | Cl 72% | 1.38 | 0.88 | 1.51 | 1.26 |
| 67 | 3.22 | Cl 81% | 0.89 | 0.80 | 1.06 | 0.92 |
| 68 | 3.25 | Cl 72% | 0.69 | 1.02 | 0.95 | 0.89 |
| 69 | 3.27 | Cl 81% | 1.05 | 0.71 | 1.20 | 0.99 |
| 70 | 3.34 | Cl 70% | 0.78 | 0.83 | 1.06 | 0.89 |
| 71 | 3.39 | Cl 79% | 0.93 | 0.84 | 1.12 | 0.96 |
| 72 | 3.42 | Cl 77% | 0.74 | 1.14 | 1.17 | 1.02 |
| 73 | 3.54 | Cl 84% | 0.32 | 0.27 | 0.61 | 0.40 |
| 74 | 3.59 | Cl 75% | 0.66 | 0.74 | 1.03 | 0.81 |
| 75 | 3.62 | Cl 78% | 0.82 | 1.09 | 1.02 | 0.97 |
| 76 | 3.66 | Cl 80% | 0.90 | 1.09 | 1.46 | 1.15 |
| 77 | 3.70 | Cl 71% | 1.06 | 0.76 | 1.01 | 0.94 |
| 78 | 3.78 | Cl 82% | 1.20 | 1.06 | 1.42 | 1.23 |
| 79 | 3.83 | Cl 80% | 0.75 | 0.92 | 1.28 | 0.98 |
| 80 | 3.89 | Cl 85% | 0.93 | 1.01 | 1.25 | 1.06 |
| 81 | 3.97 | Cl 80% | 0.81 | 0.71 | 1.07 | 0.86 |
| 82 | 3.99 | Cl 76% | 0.88 | 0.38 | 0.92 | 0.73 |
| 83 | 4.03 | Cl 85% | 1.01 | 1.22 | 1.08 | 1.10 |
| 84 | 4.09 | Cl 83% | 0.92 | 0.86 | 0.97 | 0.92 |
| 85 | 4.12 | Cl 82% | 0.98 | 0.97 | 1.04 | 1.00 |
| 86 | 4.17 | Cl 77% | 0.82 | 0.44 | 0.40 | 0.55 |
| 87 | 4.25 | Cl 83% | 0.82 | 1.05 | 1.12 | 1.00 |
| 88 | 4.33 | Cl 84% | 0.96 | 0.81 | 0.56 | 0.78 |
| 89 | 4.34 | Cl 90% | 1.08 | 1.13 | 1.17 | 1.13 |
| 90 | 4.41 | Cl 88% | 0.74 | 1.82 | 0.34 | 0.97 |
| 91 | 4.49 | Cl 81% | 1.32 | 0.87 | 0.83 | 1.01 |
| 92 | 4.75 | Cl 80% | 0.63 | 0.86 | 0.76 | 0.75 |
| 93 | 4.96 | K 49% | 1.53 | 1.84 | 0.94 | 1.44 |
| 94 | 5.16 | Cl 90% | 1.72 | 0.44 | 1.01 | 1.06 |
| 95 | 5.83 | Cl 79% | 0.64 | 0.60 | 0.66 | 0.63 |
| 96 | 6.86 | Cl 74% | 0.12 | 0.53 | 0.22 | 0.29 |
| 97 | 6.95 | Cl 77% | 0.48 | 0.22 | 0.27 | 0.32 |
| 98 | 7.22 | Cl 77% | 0.33 | 0.31 | 0.37 | 0.34 |
| 99 | 7.41 | Cl 78% | 0.34 | 0.31 | 0.28 | 0.31 |
| 100 | 7.46 | Cl 75% | 0.50 | 0.34 | 0.19 | 0.34 |
| 101 | 7.60 | Cl 75% | 0.27 | 0.58 | 0.19 | 0.35 |
| 102 | 7.75 | Cl 79% | 0.37 | 0.25 | 0.36 | 0.33 |
| 103 | 7.79 | Cl 74% | 0.49 | 0.52 | 0.29 | 0.44 |
| 104 | 8.13 | Cl 84% | 0.44 | 0.22 | 0.16 | 0.27 |
| 105 | 8.16 | Cl 83% | 0.21 | 0.21 | 0.12 | 0.18 |
| 106 | 8.45 | Cl 74% | 0.35 | 0.09 | 0.22 | 0.22 |
| 107 | 8.56 | Cl 75% | −0.18 | 0.02 | 0.24 | 0.03 |
| 108 | 8.64 | Cl 82% | 0.54 | 0.13 | −0.09 | 0.19 |
| 109 | 8.68 | Cl 94% | 0.50 | 0.20 | −0.40 | 0.10 |
| 110 | 9.08 | Cl 89% | 0.18 | 0.25 | 0.38 | 0.27 |
| 111 | 9.24 | Cl 74% | 0.36 | 0.08 | 0.15 | 0.20 |
| 112 | 9.26 | Cl 78% | 0.26 | 0.13 | 0.15 | 0.18 |
| 113 | 9.34 | Cl 94% | −0.24 | −0.04 | 0.15 | −0.04 |
| 114 | 9.50 | Cl 75% | 0.35 | 0.13 | 0.17 | 0.22 |
| 115 | 9.55 | Cl 95% | 0.18 | 0.02 | 0.02 | 0.07 |
| 116 | 9.64 | Cl 65% | 0.27 | 0.37 | 0.34 | 0.33 |
| 117 | 9.75 | Cl 92% | 0.12 | 0.04 | 0.25 | 0.14 |
| 118 | 9.83 | Cl 66% | 0.10 | 0.26 | 0.29 | 0.22 |
| 119 | 9.87 | Cl 63% | −0.04 | 0.19 | 0.26 | 0.14 |
| 120 | 9.97 | Cl 63% | 0.35 | 0.33 | 0.16 | 0.28 |
| 121 | 10.01 | Cl 79% | 0.48 | 0.22 | −0.18 | 0.17 |
| 122 | 10.19 | Cl 69% | 0.35 | 0.04 | 0.12 | 0.17 |
| 123 | 10.24 | Cl 76% | 0.23 | 0.03 | 0.06 | 0.11 |
| 124 | 10.38 | Cl 73% | 0.09 | 0.18 | 0.00 | 0.09 |
| 125 | 10.47 | Cl 72% | 0.14 | 0.22 | 0.17 | 0.17 |
| 126 | 10.54 | Cl 73% | 0.17 | 0.17 | 0.21 | 0.18 |

Over the whole mesh, with the branches numbered by frequency at each wave vector:

| Branch | Range (THz) | Mean γ | Its standard deviation | Heat capacity at 300 K (k) | Mostly |
| --- | --- | --- | --- | --- | --- |
| 1 | 0.07 to 0.45 | 2.08 | 1.45 | 0.984 | Cl 23% |
| 2 | 0.11 to 0.58 | 1.94 | 0.68 | 1.000 | Cl 26% |
| 3 | 0.20 to 0.61 | 2.14 | 0.52 | 0.999 | Au 27% |
| 4 | 0.43 to 0.65 | 1.85 | 0.32 | 0.999 | Au 31% |
| 5 | 0.53 to 0.68 | 1.82 | 0.36 | 0.999 | Au 33% |
| 6 | 0.58 to 0.72 | 1.78 | 0.28 | 0.999 | Au 34% |
| 7 | 0.66 to 0.76 | 1.55 | 0.31 | 0.999 | Au 32% |
| 8 | 0.69 to 0.80 | 1.59 | 0.34 | 0.999 | Au 32% |
| 9 | 0.74 to 0.84 | 1.48 | 0.34 | 0.999 | Au 31% |
| 10 | 0.79 to 0.87 | 1.45 | 0.30 | 0.999 | Cs 32% |
| 11 | 0.83 to 0.91 | 1.46 | 0.28 | 0.998 | Cs 30% |
| 12 | 0.87 to 0.94 | 1.59 | 0.30 | 0.998 | Cs 30% |
| 13 | 0.91 to 0.98 | 1.37 | 0.28 | 0.998 | Cs 31% |
| 14 | 0.94 to 1.01 | 1.45 | 0.26 | 0.998 | Cs 30% |
| 15 | 0.97 to 1.04 | 1.47 | 0.20 | 0.998 | Cs 31% |
| 16 | 1.02 to 1.07 | 1.43 | 0.21 | 0.998 | Cs 34% |
| 17 | 1.04 to 1.10 | 1.47 | 0.18 | 0.998 | Cs 36% |
| 18 | 1.07 to 1.15 | 1.49 | 0.22 | 0.997 | Cs 33% |
| 19 | 1.11 to 1.19 | 1.44 | 0.21 | 0.997 | Cs 34% |
| 20 | 1.14 to 1.21 | 1.48 | 0.22 | 0.997 | Cs 35% |
| 21 | 1.17 to 1.24 | 1.44 | 0.22 | 0.997 | Cs 34% |
| 22 | 1.21 to 1.29 | 1.52 | 0.24 | 0.997 | Cs 37% |
| 23 | 1.25 to 1.31 | 1.53 | 0.24 | 0.997 | Cs 36% |
| 24 | 1.29 to 1.34 | 1.47 | 0.27 | 0.996 | Cs 34% |
| 25 | 1.32 to 1.37 | 1.50 | 0.24 | 0.996 | Cs 36% |
| 26 | 1.35 to 1.41 | 1.37 | 0.26 | 0.996 | Cs 35% |
| 27 | 1.37 to 1.44 | 1.31 | 0.24 | 0.996 | Cs 35% |
| 28 | 1.40 to 1.48 | 1.39 | 0.19 | 0.996 | Cs 35% |
| 29 | 1.45 to 1.51 | 1.37 | 0.17 | 0.995 | Cs 38% |
| 30 | 1.48 to 1.54 | 1.42 | 0.20 | 0.995 | Cs 32% |
| 31 | 1.51 to 1.56 | 1.41 | 0.17 | 0.995 | Cs 34% |
| 32 | 1.54 to 1.62 | 1.43 | 0.17 | 0.995 | Cs 36% |
| 33 | 1.59 to 1.65 | 1.41 | 0.18 | 0.994 | Cs 36% |
| 34 | 1.63 to 1.70 | 1.39 | 0.14 | 0.994 | Cs 38% |
| 35 | 1.66 to 1.75 | 1.41 | 0.14 | 0.994 | Cs 39% |
| 36 | 1.71 to 1.80 | 1.35 | 0.19 | 0.994 | Cs 36% |
| 37 | 1.76 to 1.83 | 1.35 | 0.16 | 0.993 | Cl 34% |
| 38 | 1.78 to 1.87 | 1.48 | 0.15 | 0.993 | Cl 35% |
| 39 | 1.84 to 1.91 | 1.39 | 0.16 | 0.993 | Cl 40% |
| 40 | 1.87 to 1.95 | 1.41 | 0.18 | 0.992 | Cl 39% |
| 41 | 1.92 to 1.98 | 1.32 | 0.20 | 0.992 | Cl 41% |
| 42 | 1.96 to 2.02 | 1.28 | 0.18 | 0.992 | Cl 39% |
| 43 | 1.99 to 2.06 | 1.17 | 0.18 | 0.991 | Cl 44% |
| 44 | 2.04 to 2.14 | 1.19 | 0.14 | 0.991 | Cl 48% |
| 45 | 2.08 to 2.16 | 1.26 | 0.14 | 0.990 | Cl 47% |
| 46 | 2.11 to 2.21 | 1.37 | 0.12 | 0.990 | Cl 46% |
| 47 | 2.15 to 2.26 | 1.32 | 0.13 | 0.990 | Cl 46% |
| 48 | 2.20 to 2.33 | 1.32 | 0.14 | 0.989 | Cl 46% |
| 49 | 2.29 to 2.37 | 1.21 | 0.13 | 0.988 | Cl 52% |
| 50 | 2.33 to 2.42 | 1.19 | 0.16 | 0.988 | Cl 51% |
| 51 | 2.37 to 2.46 | 1.32 | 0.17 | 0.988 | Cl 55% |
| 52 | 2.44 to 2.52 | 1.35 | 0.15 | 0.987 | Cl 54% |
| 53 | 2.48 to 2.56 | 1.26 | 0.13 | 0.987 | Cl 64% |
| 54 | 2.52 to 2.63 | 1.11 | 0.25 | 0.986 | Cl 64% |
| 55 | 2.58 to 2.68 | 1.02 | 0.17 | 0.985 | Cl 63% |
| 56 | 2.64 to 2.70 | 1.05 | 0.11 | 0.985 | Cl 62% |
| 57 | 2.69 to 2.73 | 0.99 | 0.17 | 0.984 | Cl 65% |
| 58 | 2.73 to 2.77 | 1.17 | 0.09 | 0.984 | Cl 64% |
| 59 | 2.76 to 2.80 | 1.19 | 0.09 | 0.984 | Cl 69% |
| 60 | 2.79 to 2.85 | 1.29 | 0.10 | 0.983 | Cl 67% |
| 61 | 2.83 to 2.88 | 1.30 | 0.07 | 0.983 | Cl 68% |
| 62 | 2.88 to 2.94 | 1.24 | 0.09 | 0.982 | Cl 65% |
| 63 | 2.94 to 3.01 | 1.21 | 0.06 | 0.981 | Cl 65% |
| 64 | 3.03 to 3.10 | 1.18 | 0.16 | 0.980 | Cl 75% |
| 65 | 3.10 to 3.15 | 1.19 | 0.14 | 0.979 | Cl 74% |
| 66 | 3.12 to 3.19 | 1.11 | 0.17 | 0.979 | Cl 74% |
| 67 | 3.17 to 3.22 | 1.07 | 0.19 | 0.978 | Cl 76% |
| 68 | 3.24 to 3.30 | 1.05 | 0.10 | 0.977 | Cl 76% |
| 69 | 3.27 to 3.34 | 0.91 | 0.11 | 0.977 | Cl 77% |
| 70 | 3.32 to 3.40 | 0.98 | 0.14 | 0.976 | Cl 74% |
| 71 | 3.37 to 3.44 | 0.99 | 0.07 | 0.976 | Cl 76% |
| 72 | 3.42 to 3.51 | 0.92 | 0.17 | 0.975 | Cl 77% |
| 73 | 3.51 to 3.55 | 0.58 | 0.16 | 0.974 | Cl 81% |
| 74 | 3.54 to 3.61 | 0.85 | 0.17 | 0.973 | Cl 79% |
| 75 | 3.61 to 3.67 | 1.09 | 0.10 | 0.972 | Cl 77% |
| 76 | 3.64 to 3.72 | 1.01 | 0.08 | 0.972 | Cl 79% |
| 77 | 3.70 to 3.79 | 0.95 | 0.11 | 0.971 | Cl 74% |
| 78 | 3.74 to 3.82 | 1.05 | 0.09 | 0.970 | Cl 80% |
| 79 | 3.82 to 3.89 | 0.93 | 0.07 | 0.969 | Cl 83% |
| 80 | 3.88 to 3.93 | 0.94 | 0.07 | 0.968 | Cl 83% |
| 81 | 3.93 to 3.99 | 0.88 | 0.06 | 0.967 | Cl 81% |
| 82 | 3.98 to 4.01 | 0.91 | 0.10 | 0.967 | Cl 80% |
| 83 | 4.01 to 4.06 | 0.91 | 0.09 | 0.966 | Cl 80% |
| 84 | 4.05 to 4.12 | 0.98 | 0.10 | 0.965 | Cl 81% |
| 85 | 4.10 to 4.17 | 0.85 | 0.08 | 0.964 | Cl 80% |
| 86 | 4.15 to 4.25 | 0.82 | 0.14 | 0.963 | Cl 82% |
| 87 | 4.21 to 4.28 | 0.95 | 0.04 | 0.962 | Cl 85% |
| 88 | 4.30 to 4.38 | 1.04 | 0.09 | 0.961 | Cl 88% |
| 89 | 4.34 to 4.43 | 0.92 | 0.09 | 0.960 | Cl 84% |
| 90 | 4.42 to 4.48 | 0.98 | 0.02 | 0.959 | Cl 87% |
| 91 | 4.48 to 4.53 | 1.01 | 0.02 | 0.958 | Cl 81% |
| 92 | 4.74 to 4.79 | 0.75 | 0.01 | 0.953 | Cl 79% |
| 93 | 4.96 to 5.08 | 1.36 | 0.05 | 0.948 | Cl 50% |
| 94 | 5.16 to 5.21 | 1.06 | 0.00 | 0.945 | Cl 89% |
| 95 | 5.82 to 5.92 | 0.64 | 0.00 | 0.930 | Cl 78% |
| 96 | 6.85 to 6.89 | 0.32 | 0.01 | 0.905 | Cl 75% |
| 97 | 6.95 to 6.98 | 0.29 | 0.01 | 0.903 | Cl 76% |
| 98 | 7.17 to 7.21 | 0.34 | 0.01 | 0.897 | Cl 77% |
| 99 | 7.41 to 7.46 | 0.34 | 0.02 | 0.890 | Cl 79% |
| 100 | 7.46 to 7.51 | 0.33 | 0.01 | 0.889 | Cl 73% |
| 101 | 7.61 to 7.71 | 0.36 | 0.00 | 0.884 | Cl 76% |
| 102 | 7.73 to 7.78 | 0.38 | 0.03 | 0.881 | Cl 76% |
| 103 | 7.78 to 7.90 | 0.38 | 0.03 | 0.879 | Cl 74% |
| 104 | 8.07 to 8.15 | 0.25 | 0.01 | 0.871 | Cl 84% |
| 105 | 8.16 to 8.23 | 0.20 | 0.01 | 0.868 | Cl 83% |
| 106 | 8.46 to 8.56 | 0.17 | 0.05 | 0.859 | Cl 75% |
| 107 | 8.56 to 8.61 | 0.08 | 0.04 | 0.857 | Cl 75% |
| 108 | 8.64 to 8.71 | 0.17 | 0.04 | 0.854 | Cl 84% |
| 109 | 8.68 to 8.74 | 0.11 | 0.03 | 0.853 | Cl 91% |
| 110 | 9.08 to 9.09 | 0.27 | 0.00 | 0.841 | Cl 88% |
| 111 | 9.22 to 9.26 | 0.20 | 0.01 | 0.836 | Cl 75% |
| 112 | 9.27 to 9.33 | 0.08 | 0.09 | 0.834 | Cl 84% |
| 113 | 9.32 to 9.36 | 0.07 | 0.10 | 0.833 | Cl 86% |
| 114 | 9.43 to 9.50 | 0.21 | 0.01 | 0.829 | Cl 75% |
| 115 | 9.54 to 9.56 | 0.06 | 0.01 | 0.826 | Cl 96% |
| 116 | 9.62 to 9.64 | 0.33 | 0.01 | 0.824 | Cl 65% |
| 117 | 9.74 to 9.76 | 0.12 | 0.01 | 0.820 | Cl 93% |
| 118 | 9.83 to 9.86 | 0.25 | 0.04 | 0.817 | Cl 64% |
| 119 | 9.87 to 9.94 | 0.15 | 0.03 | 0.815 | Cl 65% |
| 120 | 9.96 to 10.02 | 0.25 | 0.04 | 0.812 | Cl 66% |
| 121 | 10.01 to 10.04 | 0.17 | 0.01 | 0.811 | Cl 78% |
| 122 | 10.18 to 10.24 | 0.15 | 0.01 | 0.805 | Cl 70% |
| 123 | 10.24 to 10.34 | 0.11 | 0.01 | 0.802 | Cl 74% |
| 124 | 10.38 to 10.44 | 0.09 | 0.02 | 0.798 | Cl 73% |
| 125 | 10.47 to 10.52 | 0.17 | 0.02 | 0.795 | Cl 73% |
| 126 | 10.51 to 10.62 | 0.20 | 0.01 | 0.793 | Cl 71% |

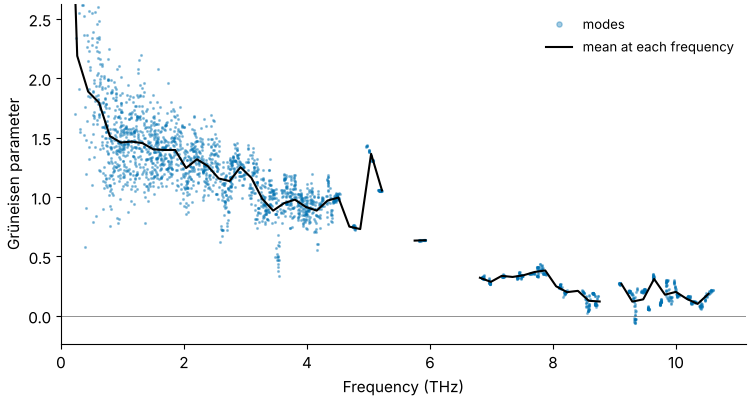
The volume Grüneisen parameters of 2,500 modes of S7 picked at random from the mesh, of which 15 lie outside the plot. A positive one softens as the crystal swells. Modes with a negative one hold 0.5% of the heat capacity at 300 K.

#### Expansion to first order

Warming at a fixed cell builds up a thermal pressure, positive in compression, whose slope with temperature is Σ c·γᵢ/V over the modes, where c is a mode's heat capacity. Letting the cell yield turns that into α = S·Σ c·γ/V. At 300 K, Cv = 2.8491 k per atom and V = 30.227 Å³ per atom, so Cv/V = 1.3014 MPa/K.

| Direction | γ, weighted by heat capacity | Thermal pressure's slope (MPa/K) | α (10⁻⁶/K) |
| --- | --- | --- | --- |
| xx | 1.053 | 1.371 | 34.78 |
| yy | 1.103 | 1.435 | 47.97 |
| zz | 0.947 | 1.232 | 35.93 |
| yz | 0.040 | 0.051 | −17.97 |
| xz | 0.186 | 0.242 | 46.93 |
| xy | 0.174 | 0.227 | 17.26 |

The first three add up to a volume coefficient of 118.7×10⁻⁶/K, and the shears are engineering strains. The tensor's principal values are 8.0, 51.8, 58.8×10⁻⁶/K. Zero-point motion alone swells the static cell by 0.72% in volume. The heat capacity at constant pressure adds T·V·α·C·α, which is 0.1150 k per atom at 300 K.

| T (K) | γ = αBV/Cv | α along a (10⁻⁶/K) | along b | along c | α volume | Volume over the static one (%) | Cp (J/(K mol of atoms)) |
| --- | --- | --- | --- | --- | --- | --- | --- |
| 30 | 1.418 | 18.12 | 24.93 | 18.38 | 56.35 | 0.799 | 7.886 |
| 40 | 1.348 | 21.50 | 30.46 | 24.59 | 70.42 | 0.863 | 10.384 |
| 50 | 1.299 | 24.00 | 34.36 | 29.33 | 80.79 | 0.939 | 12.381 |
| 75 | 1.211 | 27.98 | 40.11 | 36.40 | 96.54 | 1.163 | 15.942 |
| 100 | 1.145 | 30.27 | 43.09 | 39.80 | 104.76 | 1.415 | 18.362 |
| 125 | 1.097 | 31.72 | 44.84 | 41.60 | 109.54 | 1.684 | 20.096 |
| 150 | 1.064 | 32.68 | 45.94 | 42.64 | 112.55 | 1.962 | 21.357 |
| 200 | 1.025 | 33.82 | 47.20 | 43.71 | 115.94 | 2.534 | 22.998 |
| 250 | 1.004 | 34.42 | 47.85 | 44.22 | 117.68 | 3.118 | 23.986 |
| 300 | 0.991 | 34.78 | 48.23 | 44.50 | 118.68 | 3.709 | 24.645 |
| 350 | 0.984 | 35.00 | 48.46 | 44.67 | 119.31 | 4.305 | 25.127 |
| 400 | 0.979 | 35.15 | 48.62 | 44.78 | 119.72 | 4.902 | 25.506 |
| 450 | 0.975 | 35.26 | 48.73 | 44.86 | 120.01 | 5.502 | 25.822 |

Under 30 K the mesh is too coarse for the few modes that count. By 500 K the strain from warming has passed 1.7% in the mean or 3% in one direction, and a theory of first order gives no value.

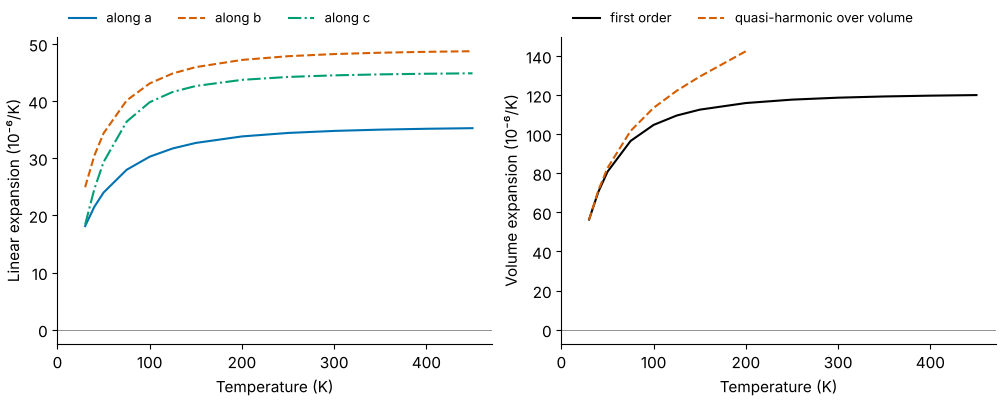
The coefficients of thermal expansion of S7, along the conventional cell's axes to first order (left) and of its volume (right). The first-order curves end before the strain from warming passes 1.7% in the mean or 3% in one direction. The quasi-harmonic curve ends where its least free energy leaves the volumes in the fit, or at 1,000 K.

#### The quasi-harmonic approximation over volume

At each of these volumes the cell's shape and the atoms were relaxed in the static potential, and the phonons were calculated again. Energies are in meV per atom, the static one being measured from the static minimum.

| Change (%) | Volume (Å³/atom) | Static energy | Static pressure (GPa) | Lowest mode (THz) | Mean (THz) | Phonons' free energy at 0 K | 300 K | 600 K | 900 K | In the fit |
| --- | --- | --- | --- | --- | --- | --- | --- | --- | --- | --- |
| −3.5 | 29.169 | 1.36 | 0.435 | 0.08 | 4.112 | 25.51 | −54.41 | −219.53 | −424.53 | yes |
| −2.0 | 29.623 | 0.43 | 0.232 | 0.07 | 4.072 | 25.26 | −55.49 | −221.65 | −427.69 | yes |
| −1.0 | 29.925 | 0.10 | 0.112 | 0.07 | 4.048 | 25.11 | −56.22 | −223.07 | −429.82 | yes |
| 0.0 | 30.227 | 0.00 | 0.000 | 0.07 | 4.025 | 24.97 | −56.85 | −224.32 | −431.69 | yes |
| 1.0 | 30.529 | 0.10 | −0.102 | 0.07 | 4.002 | 24.82 | −57.62 | −225.83 | −433.94 | yes |
| 2.0 | 30.832 | 0.38 | −0.195 | 0.06 | 3.980 | 24.69 | −58.29 | −227.15 | −435.91 | yes |
| 3.5 | 31.285 | 1.11 | −0.317 | 0.05 | 3.948 | 24.49 | −59.40 | −229.33 | −439.16 | yes |
| 5.0 | 31.738 | 2.16 | −0.423 | 0.05i | 3.919 | 24.31 | −60.54 | −231.56 | −442.47 | no |
| 7.0 | 32.343 | 3.99 | −0.544 | 0.11i | 3.885 | 24.10 | −61.78 | −233.98 | −446.06 | no |
| 9.5 | 33.099 | 6.85 | −0.662 | 0.17i | 3.846 | 23.86 | −63.25 | −236.79 | −450.19 | no |

Modes that are imaginary or under 0.1 THz are left out of the sums, and take their entropy with them. So the fit uses the longest run of volumes round the static one in which a real lowest mode keeps a third of its frequency, the share that is left out changes by under 0.05%, the cell relaxed, and the results lie on smooth curves.

The static energy is fitted by a third-order Birch–Murnaghan curve, which gives the calculated pressures within 0.01 GPa, and the phonons' free energy by a parabola, which misses it at 300 K by at most 0.040 meV per atom. Their sum F is least at the equilibrium volume. There B = V·∂²F/∂V², α = (∂s/∂V)/B with s the entropy, and Cp = Cv + T·V·B·α².

| T (K) | Volume (Å³/atom) | B (GPa) | α volume (10⁻⁶/K) | The same to first order | Cp (J/(K mol of atoms)) |
| --- | --- | --- | --- | --- | --- |
| 0 | 30.4445 | 10.3 | 0.0 | 0.0 | 0.000 |
| 50 | 30.5106 | 10.0 | 82.7 | 80.8 | 12.447 |
| 75 | 30.5815 | 9.8 | 101.7 | 96.5 | 15.992 |
| 100 | 30.6645 | 9.5 | 113.5 | 104.8 | 18.401 |
| 125 | 30.7550 | 9.2 | 122.2 | 109.5 | 20.130 |
| 150 | 30.8518 | 9.0 | 129.5 | 112.6 | 21.395 |
| 200 | 31.0623 | 8.4 | 142.5 | 115.9 | 23.066 |

By 250 K the least free energy has left the volumes in the fit, and no value is given.

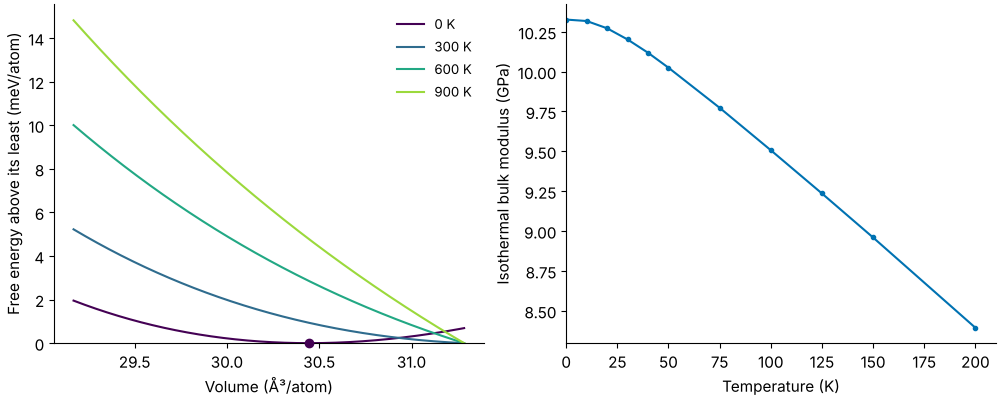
The fitted quasi-harmonic free energy of S7 against volume, each curve measured from its own lowest value, with a dot on each minimum that lies inside the range (left). The bulk modulus is the curvature at the minimum (right).

#### Error bars

The first-order calculation was repeated with a supercell of 84 atoms, a mesh of 6×6×4 and strains of ±1.0%. Its lowest mode is 0.33i THz. At 300 K the two runs give the following.

| Run | α along a (10⁻⁶/K) | along b | along c | α volume | γ = αBV/Cv | Static B (GPa) | Cp (J/(K mol of atoms)) | Entropy (J/(K mol of atoms)) |
| --- | --- | --- | --- | --- | --- | --- | --- | --- |
| Main | 34.78 | 48.23 | 44.50 | 118.68 | 0.99 | 10.87 | 24.65 | 44.55 |
| Repeated | 34.06 | 33.86 | 51.88 | 111.93 | 0.93 | 10.76 | 24.53 | 44.53 |

The route over volume ends at 200 K, so the two theories' difference there is carried to 300 K in proportion to the temperature.

| Value | Source | Arithmetic | Change |
| --- | --- | --- | --- |
| Volume expansion, first order (10⁻⁶/K) | supercell, mesh and strain | 111.93 − 118.68 | −6.75 |
| Volume expansion, first order (10⁻⁶/K) | the two theories | (142.45 − 115.94) × 300/200 | 39.76 |
| Grüneisen parameter, αBV/Cv | supercell, mesh and strain | 0.93 − 0.99 | −0.06 |
| Grüneisen parameter, αBV/Cv | the two theories | 39.76 × 0.0084, which is BV/Cv in 10⁶ K | 0.33 |
| Cp (J/(K mol of atoms)) | supercell, mesh and strain | 24.53 − 24.65 | −0.12 |
| Cp (J/(K mol of atoms)) | the expansion's bar | 2 × 40.33/118.68 × 0.96, which is Cp − Cv | 0.65 |
| Vibrational entropy (J/(K mol of atoms)) | supercell, mesh and strain | 44.53 − 44.55 | −0.02 |
| Static bulk modulus (GPa) | supercell, mesh and strain | 10.76 − 10.87 | −0.11 |

A value's bar is the root of the sum of the squares of its changes, and at least one in the last place that is printed.

### The polymorph's values

| At 300 K | Value | Error bar | The bar covers |
| --- | --- | --- | --- |
| Volume expansion, first order (10⁻⁶/K) | 118.7 | ±40.3 | supercell, mesh and strain; the two theories |
| Grüneisen parameter, αBV/Cv | 0.99 | ±0.34 | supercell, mesh and strain; the two theories |
| Cp (J/(K mol of atoms)) | 24.65 | ±0.66 | supercell, mesh and strain; the expansion's bar |
| Vibrational entropy (J/(K mol of atoms)) | 44.55 | ±0.02 | supercell, mesh and strain |
| Static bulk modulus (GPa) | 10.9 | ±0.1 | supercell, mesh and strain |
| Cp (J/(g K)) | 0.337 | ±0.009 | supercell, mesh and strain; the expansion's bar |
| Debye temperature of the hot limit, from the mean square frequency (K) | 314 | not calculated | nothing |

The linear expansion of S7 at 300 K, to first order and in 10⁻⁶/K, is:

| Run | Along a | Along b | Along c | Least principal value | Middle | Greatest |
| --- | --- | --- | --- | --- | --- | --- |
| Main | 34.8 | 48.2 | 44.5 | 8.0 | 51.8 | 58.8 |
| Repeated with other settings | 34.1 | 33.9 | 51.9 | 9.4 | 40.2 | 62.3 |

As a test, six supercells were drawn from the harmonic phonons' own distribution of displacements, with zero-point motion. This is the rms force that the harmonic constants miss in them, as a share of the whole, at the first of 100, 300 and 600 K where it passes 40%. A large share need not shift an element's mean frequency much.

| T (K) | All atoms of S7 | Cl | K | Zn | Cs | Au | Tl |
| --- | --- | --- | --- | --- | --- | --- | --- |
| 300 | 36% | 37% | 62% | 33% | 45% | 27% | 53% |
| 600 | 61% | 61% | 66% | 47% | 80% | 38% | 59% |

No bar covers anharmonicity beyond the quasi-harmonic level or the functional's error. In S7 61% of the rms force at 600 K isn't harmonic, so its values at that temperature and above are rough. For K in S7 62% of the rms force isn't harmonic at 300 K, so that element's motion is rough from there. No separate long-range electric term is added to the phonons, so the splitting of longitudinal from transverse optical modes is missing at Γ and rough near it. Values above room temperature assume that the phase survives.

## Powder patterns and thermal motion of polymorph S7

DFT here is VASP in r²SCAN+rVV10.

The phonons here are calculated in the learned interatomic potential that was used for the structure search.

A powder pattern is how a laboratory would recognise the phase. The lines' places follow from the cell by Bragg's law, λ = 2d sin θ, and their strengths from the structure factor F = Σ f·exp(−2π² g·U·g)·exp(2πi g·r), summed over the atoms. Here g is the reciprocal vector of length 1/d, r an atom's place, U its tensor of mean square displacements, and f its scattering strength. For X-rays f starts at the atomic number and falls with sin θ/λ, and for neutrons it's a fixed length, which doesn't grow with the atomic number. Both come from standard tables for neutral, natural atoms. The wavelength is set to λ = 1.5406 Å (copper Kα₁) throughout.

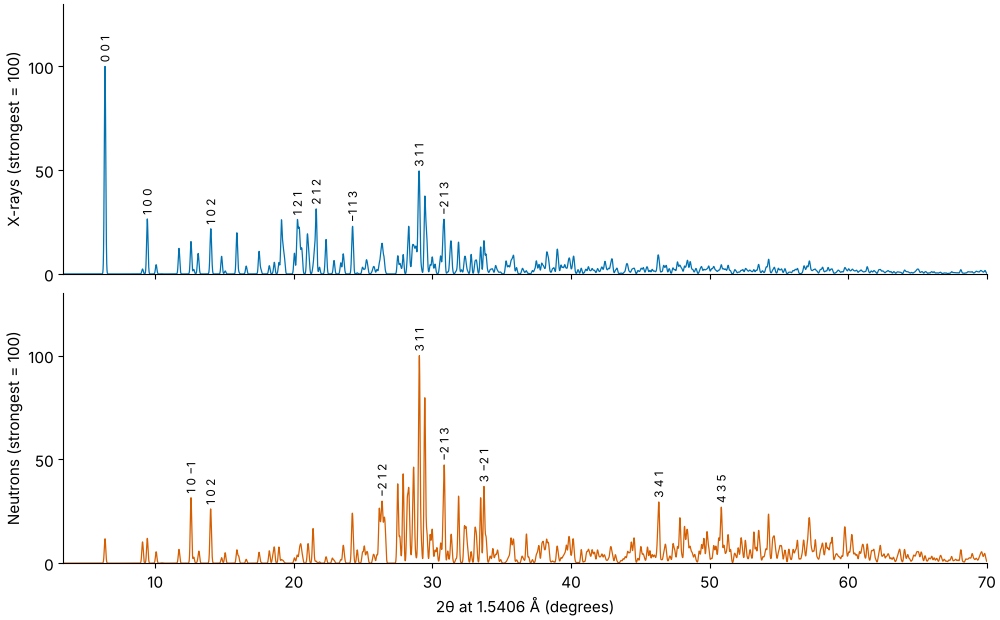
The calculated powder pattern of S7, for X-rays (top) and neutrons (bottom). Lines are given a full width of 0.12°, and some strong peaks are labelled, in the conventional cell of S7, by the reflection that adds the most at their top.

### Polymorph S7

DFT's static cell, in P1, has a = 9.537, b = 9.650 and c = 14.151 Å, with α = 82.8°, β = 77.1° and γ = 89.0°. The thermal strain comes from the learned potential's phonons in twelve strained cells. To first order it is the elastic compliance times Σ E·γ/V, where E is a mode's energy with its zero-point part, γ its Grüneisen tensor and V the volume. At 300 K that gives 1.10%, 1.50% and 1.37% along a, b and c. The cell then has a = 9.642, b = 9.795 and c = 14.345 Å, with α = 83.1°, β = 76.3° and γ = 88.7°, which is 3.7% larger in volume. The fractional coordinates are left as DFT's.

#### Thermal motion

An atom of mass m has U = Σ E·e·e*/(m·ω²), averaged over the mesh's wave vectors and summed over the branches, where E is a mode's energy with its zero-point part and e the atom's part of its eigenvector. These come from the learned potential's harmonic phonons, on a mesh of 8×8×6. A finite mesh misses a little of the longest waves' motion. At 300 K the distinct sites have the following, in Å², with B = 8π²U for the mean.

| Element and Wyckoff letter | x | y | z | Least U | Middle | Greatest | Mean U | B |
| --- | --- | --- | --- | --- | --- | --- | --- | --- |
| Cl a | 0.7226 | 0.6534 | 0.7478 | 0.0402 | 0.0464 | 0.0551 | 0.0473 | 3.73 |
| Cl a | 0.2336 | 0.6949 | 0.4576 | 0.0297 | 0.0415 | 0.0712 | 0.0475 | 3.75 |
| Cl a | 0.1463 | 0.6943 | 0.7297 | 0.0318 | 0.0415 | 0.0579 | 0.0437 | 3.45 |
| Cl a | 0.9779 | 0.1617 | 0.7821 | 0.0276 | 0.0555 | 0.0865 | 0.0565 | 4.46 |
| Cl a | 0.8305 | 0.5561 | 0.0477 | 0.0390 | 0.0466 | 0.0834 | 0.0564 | 4.45 |
| Cl a | 0.5131 | 0.7786 | 0.1757 | 0.0302 | 0.0374 | 0.0679 | 0.0451 | 3.56 |
| Cl a | 0.3977 | 0.7072 | 0.9380 | 0.0322 | 0.0440 | 0.0584 | 0.0449 | 3.54 |
| Cl a | 0.7006 | 0.9458 | 0.9313 | 0.0288 | 0.0372 | 0.0461 | 0.0373 | 2.95 |
| Cl a | 0.2005 | 0.3474 | 0.8953 | 0.0361 | 0.0409 | 0.0669 | 0.0480 | 3.79 |
| Cl a | 0.5884 | 0.2813 | 0.8316 | 0.0338 | 0.0411 | 0.0521 | 0.0423 | 3.34 |
| Cl a | 0.4825 | 0.3086 | 0.1274 | 0.0442 | 0.0587 | 0.0682 | 0.0571 | 4.51 |
| Cl a | 0.3219 | 0.0365 | 0.0331 | 0.0293 | 0.0407 | 0.0463 | 0.0388 | 3.06 |
| Cl a | 0.0728 | 0.2974 | 0.3881 | 0.0264 | 0.0427 | 0.0516 | 0.0402 | 3.18 |
| Cl a | 0.6911 | 0.3155 | 0.5363 | 0.0355 | 0.0490 | 0.0632 | 0.0492 | 3.89 |
| Cl a | 0.7694 | 0.3308 | 0.2656 | 0.0291 | 0.0368 | 0.0773 | 0.0477 | 3.77 |
| Cl a | 0.1248 | 0.6954 | 0.1721 | 0.0402 | 0.0464 | 0.0670 | 0.0512 | 4.04 |
| Cl a | 0.4946 | 0.0464 | 0.3502 | 0.0344 | 0.0398 | 0.0697 | 0.0480 | 3.79 |
| Cl a | 0.9285 | 0.0383 | 0.1421 | 0.0328 | 0.0487 | 0.0512 | 0.0442 | 3.49 |
| Cl a | 0.8345 | 0.9983 | 0.4329 | 0.0257 | 0.0406 | 0.0430 | 0.0364 | 2.88 |
| Cl a | 0.6846 | 0.6740 | 0.3859 | 0.0295 | 0.0447 | 0.0738 | 0.0493 | 3.90 |
| Cl a | 0.4968 | 0.8251 | 0.5839 | 0.0292 | 0.0331 | 0.0600 | 0.0407 | 3.22 |
| Cl a | 0.3442 | 0.0252 | 0.7801 | 0.0292 | 0.0365 | 0.0450 | 0.0369 | 2.91 |
| Cl a | 0.1609 | 0.0243 | 0.5651 | 0.0303 | 0.0337 | 0.1095 | 0.0579 | 4.57 |
| Cl a | 0.3056 | 0.3479 | 0.6165 | 0.0291 | 0.0521 | 0.0559 | 0.0457 | 3.61 |
| K a | 0.4308 | 0.5344 | 0.7402 | 0.0359 | 0.0387 | 0.0990 | 0.0579 | 4.57 |
| Zn a | 0.4930 | 0.8622 | 0.0208 | 0.0302 | 0.0322 | 0.0476 | 0.0367 | 2.89 |
| Zn a | 0.8354 | 0.2513 | 0.4020 | 0.0281 | 0.0335 | 0.0528 | 0.0381 | 3.01 |
| Zn a | 0.1985 | 0.1481 | 0.6886 | 0.0314 | 0.0376 | 0.0401 | 0.0363 | 2.87 |
| Zn a | 0.6232 | 0.8965 | 0.4226 | 0.0285 | 0.0324 | 0.0406 | 0.0338 | 2.67 |
| Zn a | 0.3701 | 0.1862 | 0.8868 | 0.0325 | 0.0346 | 0.0453 | 0.0375 | 2.96 |
| Zn a | 0.2532 | 0.8049 | 0.5840 | 0.0320 | 0.0331 | 0.0394 | 0.0348 | 2.75 |
| Cs a | 0.7305 | 0.0127 | 0.6851 | 0.0299 | 0.0391 | 0.0702 | 0.0464 | 3.66 |
| Cs a | 0.1829 | 0.9691 | 0.2953 | 0.0321 | 0.0412 | 0.0500 | 0.0411 | 3.25 |
| Cs a | 0.1038 | 0.3595 | 0.1362 | 0.0310 | 0.0401 | 0.0478 | 0.0397 | 3.13 |
| Cs a | 0.9696 | 0.4691 | 0.6065 | 0.0409 | 0.0441 | 0.0895 | 0.0582 | 4.59 |
| Cs a | 0.4327 | 0.4098 | 0.3674 | 0.0298 | 0.0364 | 0.0714 | 0.0459 | 3.62 |
| Cs a | 0.0461 | 0.8473 | 0.9471 | 0.0356 | 0.0389 | 0.0509 | 0.0418 | 3.30 |
| Au a | 0.7676 | 0.5955 | 0.9002 | 0.0320 | 0.0340 | 0.0588 | 0.0416 | 3.29 |
| Au a | 0.7251 | 0.9027 | 0.1688 | 0.0288 | 0.0376 | 0.0503 | 0.0389 | 3.07 |
| Au a | 0.4618 | 0.5071 | 0.0262 | 0.0311 | 0.0415 | 0.0575 | 0.0433 | 3.42 |
| Au a | 0.8996 | 0.6902 | 0.2709 | 0.0328 | 0.0431 | 0.0512 | 0.0424 | 3.35 |
| Tl a | 0.7784 | 0.2502 | 0.9922 | 0.0409 | 0.0443 | 0.1073 | 0.0641 | 5.06 |

| T (K) | Mean U of Cl | Mean U of K | Mean U of Zn | Mean U of Cs | Mean U of Au | Mean U of Tl |
| --- | --- | --- | --- | --- | --- | --- |
| 0 | 0.0048 | 0.0056 | 0.0032 | 0.0031 | 0.0024 | 0.0030 |
| 100 | 0.0164 | 0.0202 | 0.0126 | 0.0154 | 0.0140 | 0.0216 |
| 200 | 0.0312 | 0.0389 | 0.0243 | 0.0304 | 0.0278 | 0.0428 |
| 300 | 0.0464 | 0.0579 | 0.0362 | 0.0455 | 0.0416 | 0.0641 |
| 400 | 0.0616 | 0.0769 | 0.0482 | 0.0606 | 0.0554 | 0.0855 |
| 600 | 0.0921 | 0.1152 | 0.0721 | 0.0909 | 0.0830 | 0.1282 |
| 900 | 0.1381 | 0.1727 | 0.1081 | 0.1362 | 0.1245 | 0.1923 |

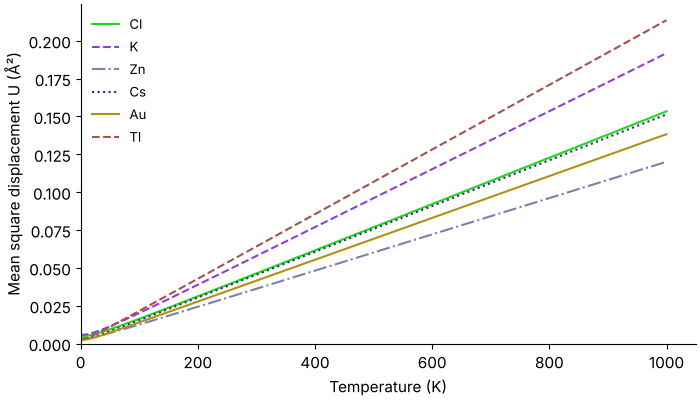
The harmonic mean square displacement along one direction in S7, averaged over directions and over each element's atoms. What remains at 0 K is zero-point motion.

#### The strongest X-ray line, worked through

For 0 0 1, d = 13.8411 Å, so 2θ = 6.38° and sin θ/λ = 0.0361 per Å. Each element's sum is over its atoms in the calculated cell of 42, and holds their phases and thermal factors.

| Element | f (electrons) | Sum, real part | Imaginary part |
| --- | --- | --- | --- |
| Cl | 16.74 | −0.040 | −0.477 |
| K | 18.55 | −0.061 | −0.990 |
| Zn | 29.68 | −1.187 | −0.904 |
| Cs | 54.19 | −0.527 | 0.589 |
| Au | 78.42 | 2.144 | 1.437 |
| Tl | 80.34 | 0.989 | −0.048 |

Adding f times each sum gives |F| = 201.9 electrons. The line's strength is |F|² times the number of equivalent reflections, 2, times the Lorentz and polarisation factor (1 + cos²2θ)/(sin²θ·cos θ) = 642.7. Neutrons have the same form without the factor 1 + cos²2θ.

#### Lines

From 2θ = 3.1° to 70°, 694 distinct reflections reach 1% of the strongest for X-rays or for neutrons. These are the 150 strongest. Reflections that overlap are listed apart.

| h k l | d (Å) | 2θ (°) | Equivalents | X-ray F (electrons) | X-ray strength (strongest = 100) | Neutron F (fm) | Neutron strength (strongest = 100) |
| --- | --- | --- | --- | --- | --- | --- | --- |
| 0 0 1 | 13.8411 | 6.38 | 2 | 201.9 | 100.0 | 14.8 | 16.9 |
| 0 1 0 | 9.7233 | 9.09 | 2 | 44.5 | 2.4 | 19.7 | 14.7 |
| 1 0 0 | 9.3696 | 9.43 | 2 | 154.0 | 26.5 | 22.1 | 17.2 |
| 1 0 1 | 8.7764 | 10.07 | 2 | 67.5 | 4.5 | 16.0 | 7.9 |
| 0 1 −1 | 7.5460 | 11.72 | 2 | 130.8 | 12.3 | 20.4 | 9.5 |
| 1 0 −1 | 7.0292 | 12.58 | 2 | 158.2 | 15.6 | 47.8 | 45.3 |
| 1 1 1 | 6.7508 | 13.10 | 2 | 115.7 | 7.7 | 3.2 | 0.2 |
| 1 1 0 | 6.7243 | 13.16 | 2 | 39.5 | 0.9 | 20.9 | 8.0 |
| 1 0 2 | 6.3228 | 14.00 | 2 | 165.1 | 13.7 | 44.9 | 32.4 |
| 1 −1 1 | 6.3023 | 14.04 | 2 | 143.5 | 10.3 | 21.3 | 7.3 |
| 0 1 2 | 5.9839 | 14.79 | 2 | 137.4 | 8.5 | 16.2 | 3.8 |
| −1 1 1 | 5.8820 | 15.05 | 2 | 57.7 | 1.4 | 22.7 | 7.2 |
| 1 1 2 | 5.5719 | 15.89 | 2 | 225.9 | 19.8 | 26.9 | 9.0 |
| 1 −1 2 | 5.0655 | 17.49 | 2 | 184.0 | 10.8 | 26.9 | 7.5 |
| 0 2 0 | 4.8617 | 18.23 | 2 | 116.7 | 4.0 | 29.9 | 8.5 |
| 0 2 1 | 4.7674 | 18.60 | 2 | 140.7 | 5.6 | 33.6 | 10.4 |
| 2 0 0 | 4.6848 | 18.93 | 2 | 142.4 | 5.5 | 35.4 | 11.2 |
| −1 1 2 | 4.6410 | 19.11 | 2 | 307.1 | 25.1 | 16.4 | 2.4 |
| 0 0 3 | 4.6137 | 19.22 | 2 | 209.7 | 11.6 | 14.1 | 1.7 |
| 1 0 3 | 4.5890 | 19.33 | 2 | 162.7 | 6.9 | 6.2 | 0.3 |
| 0 2 −1 | 4.4255 | 20.05 | 2 | 203.5 | 10.0 | 21.4 | 3.7 |
| 1 2 1 | 4.3829 | 20.24 | 2 | 269.0 | 17.1 | 19.5 | 3.0 |
| 0 1 3 | 4.3743 | 20.29 | 2 | 193.5 | 8.8 | 13.2 | 1.4 |
| 2 1 1 | 4.3587 | 20.36 | 2 | 200.2 | 9.3 | 10.5 | 0.9 |
| 1 1 3 | 4.3472 | 20.41 | 2 | 249.6 | 14.5 | 32.7 | 8.2 |
| 1 −2 0 | 4.3273 | 20.51 | 2 | 158.9 | 5.8 | 38.0 | 11.0 |
| 1 1 −2 | 4.3121 | 20.58 | 2 | 197.8 | 8.9 | 13.8 | 1.4 |
| 2 −1 0 | 4.2316 | 20.98 | 2 | 276.1 | 16.7 | 14.7 | 1.6 |
| 0 2 2 | 4.2209 | 21.03 | 2 | 101.9 | 2.3 | 40.0 | 11.6 |
| 2 1 0 | 4.2094 | 21.09 | 2 | 194.1 | 8.2 | 16.8 | 2.0 |
| 2 0 −1 | 4.1508 | 21.39 | 2 | 114.6 | 2.8 | 58.2 | 23.8 |
| 2 1 2 | 4.1074 | 21.62 | 2 | 384.7 | 30.5 | 13.7 | 1.3 |
| 1 −1 3 | 3.9775 | 22.33 | 2 | 282.1 | 15.3 | 25.8 | 4.3 |
| 0 2 −2 | 3.7730 | 23.56 | 2 | 227.3 | 8.9 | 42.8 | 10.7 |
| 1 −2 2 | 3.6739 | 24.21 | 2 | 252.2 | 10.3 | 68.0 | 25.5 |
| −1 1 3 | 3.6664 | 24.26 | 2 | 273.6 | 12.1 | 16.7 | 1.5 |
| −1 2 2 | 3.6642 | 24.27 | 2 | 152.9 | 3.8 | 51.3 | 14.5 |
| 2 1 3 | 3.6190 | 24.58 | 2 | 56.5 | 0.5 | 41.4 | 9.2 |
| 0 2 3 | 3.5646 | 24.96 | 2 | 143.8 | 3.2 | 37.4 | 7.3 |
| 1 2 3 | 3.5466 | 25.09 | 2 | 117.7 | 2.1 | 47.3 | 11.5 |
| 2 −1 3 | 3.4031 | 26.17 | 2 | 179.4 | 4.4 | 86.8 | 35.9 |
| 0 1 4 | 3.3896 | 26.27 | 2 | 213.9 | 6.3 | 57.0 | 15.3 |
| 2 −2 0 | 3.3849 | 26.31 | 2 | 145.2 | 2.9 | 40.6 | 7.8 |
| −2 1 2 | 3.3766 | 26.37 | 2 | 199.7 | 5.4 | 67.0 | 21.0 |
| 2 2 2 | 3.3754 | 26.38 | 2 | 224.9 | 6.9 | 57.3 | 15.4 |
| 2 2 0 | 3.3621 | 26.49 | 2 | 223.5 | 6.7 | 58.8 | 16.1 |
| 2 −2 1 | 3.3563 | 26.54 | 2 | 109.4 | 1.6 | 53.1 | 13.0 |
| 1 2 −2 | 3.3484 | 26.60 | 2 | 75.4 | 0.8 | 61.6 | 17.5 |
| 0 3 0 | 3.2411 | 27.50 | 2 | 171.0 | 3.6 | 103.7 | 46.5 |
| −2 2 1 | 3.2237 | 27.65 | 2 | 190.1 | 4.4 | 64.1 | 17.6 |
| 1 −1 4 | 3.1963 | 27.89 | 2 | 277.9 | 9.3 | 121.2 | 61.8 |
| 0 2 −3 | 3.1642 | 28.18 | 2 | 80.3 | 0.8 | 85.4 | 30.1 |
| 1 −2 3 | 3.1609 | 28.21 | 2 | 176.1 | 3.7 | 51.1 | 10.8 |
| −1 2 3 | 3.1516 | 28.29 | 2 | 263.2 | 8.1 | 91.8 | 34.6 |
| 2 −2 2 | 3.1512 | 28.30 | 2 | 331.0 | 12.8 | 44.3 | 8.1 |
| 0 1 −4 | 3.1442 | 28.36 | 2 | 96.3 | 1.1 | 51.6 | 10.8 |
| 3 0 0 | 3.1232 | 28.56 | 2 | 310.6 | 11.1 | 57.6 | 13.3 |
| 2 2 3 | 3.1146 | 28.64 | 2 | 219.6 | 5.5 | 107.0 | 45.8 |
| 1 3 1 | 3.1110 | 28.67 | 2 | 227.8 | 5.9 | 70.8 | 20.0 |
| 2 1 4 | 3.1028 | 28.75 | 2 | 255.0 | 7.4 | 37.3 | 5.5 |
| 2 2 −1 | 3.0939 | 28.83 | 2 | 308.5 | 10.7 | 21.5 | 1.8 |
| 0 3 2 | 3.0790 | 28.98 | 2 | 380.3 | 16.1 | 74.7 | 21.9 |
| 0 3 −1 | 3.0757 | 29.01 | 2 | 359.1 | 14.3 | 57.8 | 13.1 |
| 3 1 1 | 3.0699 | 29.06 | 2 | 399.7 | 17.6 | 160.2 | 100.0 |
| 1 −3 0 | 3.0694 | 29.07 | 2 | 394.5 | 17.2 | 88.5 | 30.5 |
| 1 3 0 | 3.0567 | 29.19 | 2 | 162.3 | 2.9 | 61.3 | 14.5 |
| 3 −1 1 | 3.0324 | 29.43 | 2 | 155.7 | 2.6 | 53.0 | 10.7 |
| 1 2 4 | 3.0305 | 29.45 | 2 | 529.3 | 30.1 | 157.4 | 94.1 |
| 3 1 2 | 3.0272 | 29.48 | 2 | 170.8 | 3.1 | 54.6 | 11.3 |
| −1 3 1 | 3.0193 | 29.56 | 2 | 341.1 | 12.4 | 29.8 | 3.4 |
| 1 3 2 | 3.0142 | 29.61 | 2 | 271.6 | 7.8 | 68.4 | 17.6 |
| 0 2 4 | 2.9920 | 29.84 | 2 | 202.9 | 4.3 | 72.3 | 19.3 |
| −1 1 4 | 2.9776 | 29.99 | 2 | 188.1 | 3.7 | 64.8 | 15.4 |
| 2 0 −3 | 2.9577 | 30.19 | 2 | 212.9 | 4.6 | 48.6 | 8.6 |
| 3 −1 2 | 2.9451 | 30.32 | 2 | 33.9 | 0.1 | 52.5 | 9.9 |
| 2 −1 4 | 2.9186 | 30.61 | 2 | 270.3 | 7.2 | 60.7 | 13.0 |
| 3 0 −1 | 2.9035 | 30.77 | 2 | 408.8 | 16.3 | 81.4 | 23.2 |
| −2 1 3 | 2.8952 | 30.86 | 2 | 470.6 | 21.5 | 133.9 | 62.4 |
| 1 3 −1 | 2.8728 | 31.11 | 2 | 100.0 | 1.0 | 49.5 | 8.4 |
| 1 2 −3 | 2.8578 | 31.27 | 2 | 292.4 | 8.1 | 27.0 | 2.5 |
| 2 −2 3 | 2.8504 | 31.36 | 2 | 371.4 | 12.9 | 73.4 | 18.2 |
| −3 1 1 | 2.8062 | 31.86 | 2 | 191.4 | 3.3 | 48.9 | 7.8 |
| 1 1 −4 | 2.8038 | 31.89 | 2 | 340.6 | 10.5 | 99.2 | 32.2 |
| 1 3 3 | 2.8034 | 31.90 | 2 | 123.6 | 1.4 | 46.6 | 7.1 |
| 1 −3 2 | 2.7697 | 32.30 | 2 | 193.9 | 3.3 | 51.8 | 8.6 |
| 0 0 5 | 2.7682 | 32.31 | 2 | 116.1 | 1.2 | 65.8 | 13.8 |
| 3 1 −1 | 2.7586 | 32.43 | 2 | 198.3 | 3.4 | 82.7 | 21.7 |
| 3 −1 3 | 2.7496 | 32.54 | 2 | 115.1 | 1.1 | 48.7 | 7.5 |
| 2 3 1 | 2.7286 | 32.80 | 2 | 332.3 | 9.4 | 50.6 | 8.0 |
| 3 2 1 | 2.7065 | 33.07 | 2 | 155.8 | 2.0 | 67.6 | 13.9 |
| 1 −2 4 | 2.7064 | 33.07 | 2 | 198.3 | 3.3 | 50.4 | 7.8 |
| −1 2 4 | 2.6986 | 33.17 | 2 | 214.3 | 3.8 | 70.8 | 15.2 |
| 2 0 5 | 2.6747 | 33.48 | 2 | 263.2 | 5.6 | 83.9 | 21.0 |
| 2 −3 0 | 2.6738 | 33.49 | 2 | 295.1 | 7.1 | 89.8 | 24.1 |
| 2 3 0 | 2.6570 | 33.71 | 2 | 310.1 | 7.7 | 80.2 | 19.0 |
| 3 −2 1 | 2.6555 | 33.72 | 2 | 284.3 | 6.5 | 98.0 | 28.3 |
| 1 −1 5 | 2.6444 | 33.87 | 2 | 288.1 | 6.6 | 55.5 | 9.0 |
| −2 3 1 | 2.6077 | 34.36 | 2 | 137.5 | 1.5 | 59.0 | 9.9 |
| 2 0 −4 | 2.5149 | 35.67 | 2 | 238.0 | 4.0 | 66.4 | 11.7 |
| 3 −1 4 | 2.5024 | 35.86 | 2 | 257.0 | 4.6 | 66.7 | 11.7 |
| 2 2 −3 | 2.4412 | 36.79 | 2 | 118.7 | 0.9 | 88.2 | 19.6 |
| 1 4 1 | 2.3853 | 37.68 | 2 | 187.9 | 2.2 | 57.4 | 7.9 |
| 1 1 6 | 2.3724 | 37.89 | 2 | 119.6 | 0.9 | 64.6 | 9.9 |
| 3 0 5 | 2.3663 | 38.00 | 2 | 241.4 | 3.6 | 73.5 | 12.8 |
| 1 4 2 | 2.3523 | 38.23 | 2 | 147.4 | 1.3 | 53.9 | 6.8 |
| −1 4 2 | 2.2701 | 39.67 | 2 | 198.4 | 2.2 | 71.5 | 11.2 |
| 3 2 −2 | 2.2621 | 39.82 | 2 | 259.6 | 3.8 | 71.1 | 11.0 |
| 3 −3 1 | 2.2587 | 39.88 | 2 | 172.0 | 1.6 | 57.9 | 7.3 |
| 3 1 −3 | 2.2447 | 40.14 | 2 | 260.1 | 3.7 | 68.1 | 10.0 |
| 0 4 −2 | 2.2128 | 40.74 | 2 | 151.6 | 1.2 | 62.1 | 8.1 |
| 2 −3 4 | 2.1539 | 41.91 | 2 | 190.0 | 1.8 | 58.6 | 6.8 |
| 4 0 5 | 2.0404 | 44.36 | 2 | 75.8 | 0.3 | 63.2 | 7.2 |
| 0 1 7 | 1.9842 | 45.69 | 2 | 187.2 | 1.4 | 68.3 | 8.0 |
| 3 4 1 | 1.9581 | 46.33 | 2 | 149.3 | 0.9 | 96.6 | 15.6 |
| −2 4 3 | 1.9567 | 46.37 | 2 | 292.7 | 3.4 | 103.7 | 17.9 |
| 2 4 −2 | 1.9408 | 46.77 | 2 | 179.8 | 1.3 | 64.8 | 6.9 |
| 5 0 1 | 1.9179 | 47.36 | 2 | 214.2 | 1.7 | 76.3 | 9.4 |
| 2 0 −6 | 1.9000 | 47.84 | 2 | 119.1 | 0.5 | 66.9 | 7.1 |
| 1 −4 4 | 1.8991 | 47.86 | 2 | 204.9 | 1.5 | 93.2 | 13.7 |
| 3 1 7 | 1.8872 | 48.18 | 2 | 227.3 | 1.9 | 95.9 | 14.3 |
| 0 4 −4 | 1.8865 | 48.20 | 2 | 217.0 | 1.7 | 80.7 | 10.2 |
| 3 0 7 | 1.8828 | 48.30 | 2 | 193.6 | 1.4 | 66.3 | 6.8 |
| 4 2 −2 | 1.8807 | 48.36 | 2 | 176.1 | 1.1 | 76.0 | 9.0 |
| 2 −4 4 | 1.8370 | 49.58 | 2 | 228.3 | 1.8 | 97.1 | 14.0 |
| 3 −3 5 | 1.8290 | 49.82 | 2 | 187.9 | 1.2 | 98.2 | 14.2 |
| 1 −2 7 | 1.8005 | 50.66 | 2 | 94.4 | 0.3 | 78.9 | 8.9 |
| 2 5 3 | 1.7954 | 50.81 | 2 | 183.5 | 1.1 | 76.2 | 8.3 |
| 4 3 5 | 1.7941 | 50.85 | 2 | 268.3 | 2.3 | 136.6 | 26.6 |
| 5 −2 1 | 1.7783 | 51.34 | 2 | 244.5 | 1.9 | 89.1 | 11.1 |
| 5 0 5 | 1.7553 | 52.06 | 2 | 145.3 | 0.6 | 84.0 | 9.7 |
| 4 2 −3 | 1.7491 | 52.26 | 2 | 158.1 | 0.8 | 87.0 | 10.3 |
| 0 1 8 | 1.7394 | 52.57 | 2 | 218.2 | 1.4 | 96.3 | 12.5 |
| −1 5 4 | 1.7205 | 53.19 | 2 | 160.3 | 0.7 | 107.9 | 15.4 |
| −2 3 6 | 1.7161 | 53.34 | 2 | 90.9 | 0.2 | 80.6 | 8.6 |
| 5 0 −2 | 1.7101 | 53.54 | 2 | 285.4 | 2.3 | 115.5 | 17.5 |
| −1 3 7 | 1.6897 | 54.24 | 2 | 313.5 | 2.7 | 133.7 | 22.9 |
| 4 4 0 | 1.6811 | 54.54 | 2 | 177.2 | 0.9 | 96.1 | 11.7 |
| 4 −3 5 | 1.6665 | 55.06 | 2 | 144.3 | 0.6 | 82.7 | 8.6 |
| 3 −5 1 | 1.6487 | 55.71 | 2 | 164.2 | 0.7 | 83.8 | 8.6 |
| −5 2 2 | 1.6315 | 56.35 | 2 | 252.6 | 1.6 | 82.2 | 8.2 |
| 0 6 0 | 1.6206 | 56.76 | 2 | 131.9 | 0.4 | 83.3 | 8.3 |
| 1 6 1 | 1.6136 | 57.03 | 2 | 323.9 | 2.6 | 87.2 | 9.0 |
| 2 −2 8 | 1.5981 | 57.63 | 2 | 181.1 | 0.8 | 94.6 | 10.4 |
| 3 5 5 | 1.5789 | 58.40 | 2 | 170.9 | 0.7 | 91.8 | 9.6 |
| 2 3 −6 | 1.5716 | 58.70 | 2 | 132.8 | 0.4 | 80.1 | 7.3 |
| 2 5 −3 | 1.5681 | 58.84 | 2 | 244.1 | 1.4 | 110.5 | 13.8 |
| −4 4 3 | 1.5459 | 59.77 | 2 | 284.7 | 1.8 | 110.5 | 13.5 |
| 6 2 2 | 1.5349 | 60.24 | 2 | 101.7 | 0.2 | 81.2 | 7.2 |
| 1 3 −7 | 1.5335 | 60.31 | 2 | 211.0 | 1.0 | 91.2 | 9.0 |
| 3 2 9 | 1.5096 | 61.36 | 2 | 261.4 | 1.4 | 85.3 | 7.7 |

### Limits

As a test, six supercells were drawn from the harmonic phonons' own distribution of displacements, with zero-point motion. This is the rms force that the harmonic constants miss in them, as a share of the whole, at the first of 100, 300 and 600 K where it passes 40%. A large share need not shift an element's mean frequency much.

| T (K) | All atoms of S7 | Cl | K | Zn | Cs | Au | Tl |
| --- | --- | --- | --- | --- | --- | --- | --- |
| 300 | 36% | 37% | 62% | 33% | 45% | 27% | 53% |
| 600 | 61% | 61% | 66% | 47% | 80% | 38% | 59% |

Texture, absorption, anomalous scattering and diffuse scattering are left out. In S7 61% of the rms force at 600 K isn't harmonic, so its values at that temperature and above are rough. For K in S7 62% of the rms force isn't harmonic at 300 K, so that element's motion is rough from there. No separate long-range electric term is added to the phonons, so the splitting of longitudinal from transverse optical modes is missing at Γ and rough near it.



Further known sources of error: the form of the fit or interpolation.
